# Simulated properties of Sr2HSN, polymorph S6

The nominal charges in Sr2HSN are Sr +2, H +1, S -2 and N -3. A structure search gave the polymorphs and their orderings their names. “The learned potential” is the interatomic potential of that search. These logs supplement a report on the compound, whose other calculations supply the inputs that aren't derived here.

S6, an ordered state, as relaxed in r²SCAN+rVV10 with no U, in fractional coordinates:
P21/m; a 6.018, b 4.022, c 23.995, α 90.0, β 92.1, γ 90.0
Sr 2e 0.742 0.750 0.956
Sr 2e 0.207 0.250 0.711
Sr 2e 0.619 0.750 0.805
Sr 2e 0.127 0.250 0.863
Sr 2e 0.699 0.750 0.623
Sr 2e 0.716 0.750 0.470
H 2e 0.054 0.750 0.772
H 2e 0.572 0.250 0.895
H 2e 0.151 0.750 0.438
S 2e 0.710 0.250 0.716
S 2e 0.244 0.750 0.951
S 2e 0.805 0.250 0.381
N 2e 0.214 0.750 0.789
N 2e 0.727 0.250 0.878
N 2e 0.311 0.750 0.455
Sr has 5 or 6 S/N at 2.45–3.03 Å; H has 1 N at 1.03–1.04 Å.
By those neighbours, the Sr polyhedra share corners and edges with one another and form a three-dimensional network; no two H share an anion. All the bonds between cations and anions together form a three-dimensional network.

A calculation below may use another cell or other axes, or relax the structure again.

## Thermal expansion and heat capacity of polymorph S6

The phonons here are calculated in the learned interatomic potential that was used for the structure search.

A harmonic crystal doesn't expand. A real one does because its frequencies change with strain, so that straining it can lower the phonons' free energy at the cost of some elastic energy. Two routes are taken. The first expands to first order about the static structure, which gives every direction. The second finds the least of the free energy over several volumes, which also gives the bulk modulus against temperature, but it keeps the static shape of the cell at each volume. Neither includes the change of frequency that the phonons' own amplitudes bring.

### Polymorph S6

The structure (P2_1/m, 30 atoms) was taken from DFT and relaxed again in the learned potential, since phonons need a structure at rest in the forces that are used. Its volume went from 19.348 to 19.143 Å³ per atom, a change of −1.1%, and the furthest that an atom moved within the cell was 0.047 Å. The conventional cell is then a = 5.970, b = 4.009 and c = 24.009 Å, with α = 90.0°, β = 91.9° and γ = 90.0°.

The force constants come from moving each of the 30 atoms of the primitive cell by ±0.02 Å along three axes, in a supercell of 420 atoms whose shortest repeat is 18.4 Å. On a mesh of 18×12×2 wave vectors, which avoids Γ, the frequencies reach 98.86 THz and average 13.53 THz. The lowest is 0.33 THz, so none is imaginary.

The mesh's modes are spread as follows, per atom of the crystal. Each mode is divided among the elements by their shares of its kinetic energy.

| Frequency (THz) | All | H | N | S | Sr |
| --- | --- | --- | --- | --- | --- |
| 0.00 to 3.30 | 0.5475 | 0.0029 | 0.0177 | 0.0442 | 0.4828 |
| 3.30 to 6.59 | 0.9671 | 0.0030 | 0.0265 | 0.2842 | 0.6534 |
| 6.59 to 9.89 | 0.6833 | 0.0179 | 0.3583 | 0.2609 | 0.0463 |
| 9.89 to 13.18 | 0.2020 | 0.0161 | 0.1621 | 0.0098 | 0.0140 |
| 13.18 to 16.48 | 0.0111 | 0.0106 | 0.0004 | 0.0000 | 0.0001 |
| 16.48 to 19.77 | 0.3889 | 0.3626 | 0.0220 | 0.0009 | 0.0035 |
| 95.57 to 98.87 | 0.2000 | 0.1870 | 0.0130 | 0.0000 | 0.0000 |

#### Heat capacity and entropy

With x = hν/kT, a mode adds k·x²eˣ/(eˣ − 1)² to the heat capacity, k[x/(eˣ − 1) − ln(1 − e⁻ˣ)] to the entropy, and hν/2 + kT ln(1 − e⁻ˣ) to the free energy. These are averaged over the mesh, and given per atom. The mean square frequency is 721.16 THz², which corresponds to a Debye temperature of (h/k)·√(5⟨ν²⟩/3) = 1664 K.

| T (K) | Free energy (meV) | Energy (meV) | Entropy (k) | Cv (k) | Cv (J/(g K)) |
| --- | --- | --- | --- | --- | --- |
| 0 | 83.91 | 83.91 | 0.0000 | 0.0000 | 0.0000 |
| 30 | 83.86 | 84.06 | 0.0749 | 0.2176 | 0.0407 |
| 40 | 83.76 | 84.32 | 0.1627 | 0.4050 | 0.0757 |
| 50 | 83.58 | 84.76 | 0.2740 | 0.5991 | 0.1120 |
| 75 | 82.64 | 86.54 | 0.6032 | 1.0403 | 0.1945 |
| 100 | 80.96 | 89.17 | 0.9521 | 1.3857 | 0.2591 |
| 125 | 78.55 | 92.45 | 1.2906 | 1.6459 | 0.3078 |
| 150 | 75.42 | 96.22 | 1.6090 | 1.8444 | 0.3449 |
| 200 | 67.22 | 104.81 | 2.1808 | 2.1223 | 0.3969 |
| 250 | 56.74 | 114.37 | 2.6750 | 2.3017 | 0.4304 |
| 300 | 44.26 | 124.56 | 3.1060 | 2.4223 | 0.4530 |
| 350 | 30.05 | 135.19 | 3.4860 | 2.5059 | 0.4686 |
| 400 | 14.28 | 146.12 | 3.8248 | 2.5658 | 0.4798 |
| 450 | −2.87 | 157.27 | 4.1297 | 2.6100 | 0.4881 |
| 500 | −21.26 | 168.60 | 4.4065 | 2.6437 | 0.4944 |
| 600 | −61.39 | 191.60 | 4.8930 | 2.6921 | 0.5034 |
| 700 | −105.40 | 214.95 | 5.3107 | 2.7265 | 0.5098 |
| 800 | −152.77 | 238.57 | 5.6766 | 2.7539 | 0.5150 |
| 900 | −203.12 | 262.40 | 6.0024 | 2.7773 | 0.5193 |
| 1000 | −256.13 | 286.43 | 6.2961 | 2.7980 | 0.5232 |

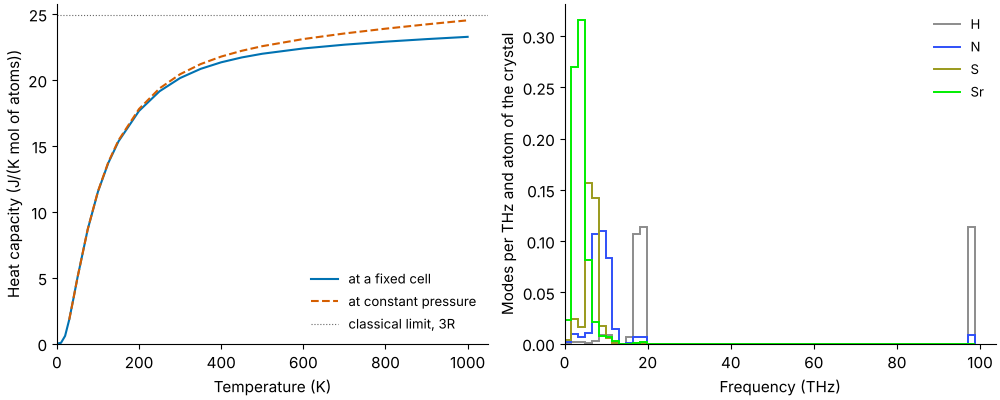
The lattice's heat capacity in S6 (left), and the density of the phonons from which it comes, divided among the elements by their shares of each mode's kinetic energy (right).

#### Stiffness

The cell was strained by ±0.6% in each of the six Voigt directions, with shears as engineering strains, and its atoms were relaxed each time. x, y and z are the Cartesian axes in which the conventional cell's unit vectors are a = (1.000, 0.000, 0.000), b = (0.000, 1.000, 0.000), c = (−0.033, 0.000, 0.999). Stresses are in GPa, and positive in tension.

| Strain | xx | yy | zz | yz | xz | xy | Energy (meV/atom) | Largest shift (Å) |
| --- | --- | --- | --- | --- | --- | --- | --- | --- |
| +xx | 0.534 | 0.155 | 0.141 | 0.000 | −0.003 | 0.000 | 0.195 | 0.018 |
| −xx | −0.572 | −0.162 | −0.142 | 0.000 | 0.004 | 0.000 | 0.203 | 0.018 |
| +yy | 0.157 | 0.686 | 0.230 | 0.000 | −0.004 | 0.000 | 0.248 | 0.009 |
| −yy | −0.160 | −0.709 | −0.244 | 0.000 | 0.005 | 0.000 | 0.254 | 0.008 |
| +zz | 0.139 | 0.231 | 0.647 | 0.000 | −0.031 | 0.000 | 0.234 | 0.015 |
| −zz | −0.143 | −0.244 | −0.660 | 0.000 | 0.034 | 0.000 | 0.237 | 0.016 |
| +yz | −0.002 | −0.006 | −0.006 | 0.310 | 0.000 | −0.002 | 0.112 | 0.004 |
| −yz | −0.002 | −0.006 | −0.006 | −0.310 | 0.000 | 0.002 | 0.112 | 0.004 |
| +xz | −0.006 | −0.005 | −0.031 | 0.000 | 0.163 | 0.000 | 0.060 | 0.008 |
| −xz | 0.002 | 0.003 | 0.034 | 0.000 | −0.162 | 0.000 | 0.059 | 0.008 |
| +xy | 0.000 | 0.001 | −0.002 | −0.002 | 0.000 | 0.116 | 0.043 | 0.020 |
| −xy | 0.000 | 0.001 | −0.002 | 0.002 | 0.000 | −0.116 | 0.043 | 0.020 |

Each column of the stiffness is the difference between two such stresses over 0.012. So C₁₁ = (0.534 − (−0.572))/0.012 = 92.2 GPa. Making the matrix symmetric and giving it the relaxed structure's symmetry changes no entry by more than 0.1 GPa.

| C (GPa) | xx | yy | zz | yz | xz | xy |
| --- | --- | --- | --- | --- | --- | --- |
| xx | 92.2 | 26.5 | 23.5 | 0.0 | −0.6 | 0.0 |
| yy | 26.5 | 116.3 | 39.5 | 0.0 | −0.7 | 0.0 |
| zz | 23.5 | 39.5 | 108.9 | 0.0 | −5.4 | 0.0 |
| yz | 0.0 | 0.0 | 0.0 | 51.7 | 0.0 | −0.4 |
| xz | −0.6 | −0.7 | −5.4 | 0.0 | 27.1 | 0.0 |
| xy | 0.0 | 0.0 | 0.0 | −0.4 | 0.0 | 19.4 |

Its least eigenvalue is 19.4 GPa, so it resists every strain. Its inverse is the compliance S, and one over the sum of S's upper left nine entries is the static bulk modulus under even pressure, 53.8 GPa.

#### Grüneisen parameters

The force constants were calculated again in each of the twelve strained cells. A mode with eigenvector e and angular frequency ω then has γᵢ = −⟨e|∂D/∂εᵢ|e⟩/(2ω²) = −∂ln ω/∂εᵢ, where D is the dynamical matrix, and its volume parameter is the mean of γ along x, y and z. The optical modes at Γ are these. Each tensor is given the relaxed structure's symmetry, since a supercell can have less. Modes within 0.005 THz share their mean. No separate long-range electric term is added to the phonons, so the splitting of longitudinal from transverse optical modes is missing at Γ and rough near it.

| Mode | THz | Mostly | γ xx | γ yy | γ zz | γ volume |
| --- | --- | --- | --- | --- | --- | --- |
| 4 | 1.06 | Sr 80% | 2.14 | 0.32 | −2.41 | 0.01 |
| 5 | 1.12 | Sr 80% | 1.28 | 0.26 | −1.70 | −0.05 |
| 6 | 1.44 | Sr 83% | 0.84 | 3.46 | 3.28 | 2.52 |
| 7 | 1.47 | Sr 83% | 0.65 | 3.32 | 3.26 | 2.41 |
| 8 | 1.97 | Sr 83% | 1.37 | 0.59 | −0.98 | 0.33 |
| 9 | 2.06 | Sr 82% | 1.01 | 0.68 | −0.16 | 0.51 |
| 10 | 2.27 | Sr 82% | 0.25 | 0.87 | 0.53 | 0.55 |
| 11 | 2.31 | Sr 83% | 0.31 | 1.20 | 1.62 | 1.04 |
| 12 | 2.56 | Sr 88% | −0.21 | 1.62 | 2.84 | 1.42 |
| 13 | 2.57 | Sr 93% | −0.21 | 1.62 | 2.84 | 1.42 |
| 14 | 2.59 | Sr 92% | 0.25 | 2.50 | 3.08 | 1.94 |
| 15 | 2.59 | Sr 83% | 1.54 | 0.25 | −1.69 | 0.03 |
| 16 | 2.68 | Sr 89% | −1.00 | 0.90 | 2.63 | 0.85 |
| 17 | 2.70 | Sr 89% | −0.87 | 1.10 | 2.64 | 0.96 |
| 18 | 2.89 | Sr 89% | 1.23 | 0.68 | −0.40 | 0.50 |
| 19 | 3.06 | Sr 99% | −0.17 | 3.07 | 3.37 | 2.09 |
| 20 | 3.17 | Sr 86% | 1.16 | 0.23 | −0.13 | 0.42 |
| 21 | 3.39 | Sr 96% | 1.26 | 1.53 | 2.38 | 1.72 |
| 22 | 3.42 | Sr 95% | 0.83 | 0.75 | 2.32 | 1.30 |
| 23 | 3.47 | Sr 88% | 0.66 | 0.37 | −0.19 | 0.28 |
| 24 | 3.54 | Sr 94% | 0.46 | 0.96 | 2.18 | 1.20 |
| 25 | 3.58 | Sr 90% | −0.04 | 1.22 | −0.01 | 0.39 |
| 26 | 3.99 | Sr 91% | −0.01 | 1.35 | 1.48 | 0.94 |
| 27 | 4.00 | Sr 92% | 0.20 | 1.37 | 1.55 | 1.04 |
| 28 | 4.01 | Sr 90% | 0.35 | 0.97 | 0.81 | 0.71 |
| 29 | 4.09 | Sr 89% | 0.20 | 1.23 | 1.15 | 0.86 |
| 30 | 4.35 | Sr 93% | 0.12 | 1.01 | 0.89 | 0.68 |
| 31 | 4.45 | Sr 97% | 0.28 | 1.41 | 0.86 | 0.85 |
| 32 | 4.52 | Sr 96% | 0.11 | 1.14 | 0.78 | 0.68 |
| 33 | 4.85 | Sr 96% | 0.20 | 1.58 | 1.61 | 1.13 |
| 34 | 4.94 | Sr 95% | 0.09 | 1.56 | 1.88 | 1.18 |
| 35 | 5.14 | Sr 92% | 0.02 | 1.62 | 2.02 | 1.22 |
| 36 | 5.15 | Sr 98% | −0.06 | 1.48 | 1.59 | 1.00 |
| 37 | 5.69 | S 83% | −0.47 | 2.01 | 3.22 | 1.59 |
| 38 | 5.71 | S 83% | −0.46 | 1.99 | 3.23 | 1.59 |
| 39 | 5.71 | S 83% | −0.46 | 1.99 | 3.23 | 1.59 |
| 40 | 5.90 | S 86% | −0.01 | 1.71 | 2.87 | 1.52 |
| 41 | 5.90 | S 65% | 2.85 | 1.73 | 1.25 | 1.94 |
| 42 | 5.92 | S 86% | −0.09 | 1.74 | 3.01 | 1.55 |
| 43 | 5.94 | S 85% | −0.11 | 1.70 | 2.97 | 1.52 |
| 44 | 6.19 | S 68% | 3.74 | 1.28 | 0.59 | 1.87 |
| 45 | 6.23 | S 71% | 4.86 | 0.62 | 0.15 | 1.88 |
| 46 | 6.25 | S 73% | 6.16 | −0.19 | −0.39 | 1.86 |
| 47 | 6.44 | S 80% | 3.92 | 0.73 | 0.31 | 1.65 |
| 48 | 6.44 | S 79% | 3.92 | 0.73 | 0.31 | 1.65 |
| 49 | 6.49 | S 70% | 3.33 | 1.49 | 1.26 | 2.02 |
| 50 | 6.99 | S 80% | 3.45 | 1.10 | 0.77 | 1.77 |
| 51 | 7.19 | S 77% | 1.59 | 1.73 | 1.48 | 1.60 |
| 52 | 7.24 | S 80% | 1.47 | 1.80 | 1.57 | 1.61 |
| 53 | 7.41 | N 93% | 1.35 | 3.44 | 3.47 | 2.75 |
| 54 | 7.42 | N 92% | 1.35 | 3.44 | 3.47 | 2.75 |
| 55 | 7.50 | N 90% | 1.36 | 3.47 | 3.48 | 2.77 |
| 56 | 7.50 | N 90% | 1.36 | 3.47 | 3.48 | 2.77 |
| 57 | 7.53 | N 95% | 0.81 | 3.46 | 3.50 | 2.59 |
| 58 | 7.57 | N 90% | 1.06 | 3.45 | 3.52 | 2.68 |
| 59 | 8.07 | S 50% | −0.33 | 2.07 | 1.40 | 1.05 |
| 60 | 8.16 | S 52% | −0.12 | 1.93 | 1.48 | 1.10 |
| 61 | 8.76 | N 70% | −1.03 | 1.59 | 1.01 | 0.53 |
| 62 | 8.88 | N 58% | −1.01 | 1.35 | 1.13 | 0.49 |
| 63 | 8.96 | N 77% | −2.82 | −0.13 | 0.10 | −0.95 |
| 64 | 9.29 | N 66% | −0.12 | 1.37 | 0.95 | 0.74 |
| 65 | 9.60 | N 72% | 0.57 | 2.01 | 1.52 | 1.37 |
| 66 | 9.65 | N 66% | 0.36 | 1.75 | 1.54 | 1.22 |
| 67 | 9.78 | N 64% | 0.38 | 1.87 | 1.74 | 1.33 |
| 68 | 10.67 | N 84% | −0.54 | 0.56 | 0.33 | 0.12 |
| 69 | 10.69 | N 91% | −1.04 | 0.89 | 0.25 | 0.03 |
| 70 | 10.70 | N 90% | −0.99 | 0.87 | 0.30 | 0.06 |
| 71 | 11.50 | N 79% | 0.79 | 1.70 | 1.31 | 1.27 |
| 72 | 11.55 | N 79% | 0.73 | 2.01 | 1.43 | 1.39 |
| 73 | 16.12 | H 97% | 0.27 | −0.70 | 2.78 | 0.78 |
| 74 | 16.74 | H 97% | 0.51 | −0.59 | 2.62 | 0.85 |
| 75 | 16.87 | H 96% | −0.27 | −0.24 | 3.04 | 0.84 |
| 76 | 16.88 | H 96% | −0.32 | −0.27 | 3.07 | 0.82 |
| 77 | 17.46 | H 96% | −0.33 | −0.32 | 2.83 | 0.73 |
| 78 | 17.47 | H 96% | −0.29 | −0.29 | 2.86 | 0.76 |
| 79 | 18.95 | H 90% | 2.33 | 1.13 | 0.65 | 1.37 |
| 80 | 18.96 | H 89% | 2.33 | 1.13 | 0.65 | 1.37 |
| 81 | 19.09 | H 90% | 2.52 | 1.14 | 0.61 | 1.42 |
| 82 | 19.36 | H 93% | 2.11 | 1.09 | 0.72 | 1.31 |
| 83 | 19.37 | H 93% | 2.09 | 1.17 | 0.67 | 1.31 |
| 84 | 19.59 | H 91% | 2.35 | 1.16 | 0.48 | 1.33 |
| 85 | 98.20 | H 93% | 0.24 | −0.03 | −0.04 | 0.06 |
| 86 | 98.20 | H 93% | 0.24 | −0.03 | −0.04 | 0.06 |
| 87 | 98.22 | H 93% | 0.24 | −0.03 | −0.04 | 0.06 |
| 88 | 98.23 | H 93% | 0.24 | −0.03 | −0.04 | 0.06 |
| 89 | 98.75 | H 93% | 0.19 | −0.02 | −0.06 | 0.04 |
| 90 | 98.78 | H 94% | 0.18 | −0.02 | −0.06 | 0.04 |

Over the whole mesh, with the branches numbered by frequency at each wave vector:

| Branch | Range (THz) | Mean γ | Its standard deviation | Heat capacity at 300 K (k) | Mostly |
| --- | --- | --- | --- | --- | --- |
| 1 | 0.33 to 2.61 | 0.48 | 0.56 | 0.993 | Sr 84% |
| 2 | 0.43 to 2.64 | 0.43 | 0.48 | 0.992 | Sr 84% |
| 3 | 0.71 to 2.69 | 0.58 | 0.55 | 0.991 | Sr 84% |
| 4 | 0.85 to 2.74 | 0.77 | 0.49 | 0.990 | Sr 86% |
| 5 | 1.10 to 2.79 | 0.73 | 0.45 | 0.989 | Sr 86% |
| 6 | 1.35 to 2.87 | 0.77 | 0.41 | 0.988 | Sr 87% |
| 7 | 1.68 to 2.96 | 0.97 | 0.46 | 0.987 | Sr 87% |
| 8 | 1.74 to 2.97 | 0.93 | 0.43 | 0.986 | Sr 87% |
| 9 | 1.91 to 3.03 | 0.89 | 0.35 | 0.985 | Sr 88% |
| 10 | 2.24 to 3.05 | 0.98 | 0.30 | 0.984 | Sr 89% |
| 11 | 2.37 to 3.12 | 1.08 | 0.33 | 0.983 | Sr 90% |
| 12 | 2.52 to 3.18 | 0.97 | 0.33 | 0.982 | Sr 90% |
| 13 | 2.59 to 3.45 | 1.03 | 0.29 | 0.981 | Sr 91% |
| 14 | 2.64 to 3.49 | 1.15 | 0.30 | 0.980 | Sr 92% |
| 15 | 2.67 to 3.54 | 1.14 | 0.39 | 0.979 | Sr 92% |
| 16 | 2.75 to 3.57 | 1.26 | 0.29 | 0.978 | Sr 93% |
| 17 | 2.77 to 3.66 | 1.21 | 0.26 | 0.977 | Sr 93% |
| 18 | 2.88 to 3.69 | 1.19 | 0.20 | 0.977 | Sr 93% |
| 19 | 3.03 to 3.77 | 1.28 | 0.29 | 0.976 | Sr 94% |
| 20 | 3.07 to 3.83 | 1.18 | 0.26 | 0.975 | Sr 93% |
| 21 | 3.26 to 3.92 | 1.19 | 0.26 | 0.973 | Sr 94% |
| 22 | 3.34 to 3.94 | 1.18 | 0.22 | 0.972 | Sr 94% |
| 23 | 3.38 to 4.00 | 1.13 | 0.23 | 0.971 | Sr 94% |
| 24 | 3.49 to 4.12 | 1.15 | 0.14 | 0.970 | Sr 94% |
| 25 | 3.53 to 4.41 | 1.18 | 0.26 | 0.967 | Sr 93% |
| 26 | 3.61 to 4.45 | 1.24 | 0.21 | 0.966 | Sr 92% |
| 27 | 3.72 to 4.48 | 1.22 | 0.21 | 0.964 | Sr 92% |
| 28 | 3.93 to 4.56 | 1.20 | 0.22 | 0.962 | Sr 91% |
| 29 | 4.12 to 4.68 | 1.15 | 0.26 | 0.960 | Sr 92% |
| 30 | 4.24 to 4.73 | 1.18 | 0.25 | 0.958 | Sr 92% |
| 31 | 4.26 to 5.10 | 1.18 | 0.24 | 0.956 | Sr 91% |
| 32 | 4.47 to 5.12 | 1.25 | 0.17 | 0.954 | Sr 92% |
| 33 | 4.59 to 5.33 | 1.15 | 0.16 | 0.950 | Sr 90% |
| 34 | 4.73 to 5.37 | 1.19 | 0.12 | 0.948 | Sr 91% |
| 35 | 4.78 to 5.49 | 1.16 | 0.14 | 0.946 | Sr 91% |
| 36 | 4.88 to 5.63 | 1.18 | 0.08 | 0.944 | Sr 93% |
| 37 | 5.72 to 5.97 | 1.78 | 0.10 | 0.930 | S 79% |
| 38 | 5.74 to 6.08 | 1.76 | 0.10 | 0.929 | S 80% |
| 39 | 5.75 to 6.12 | 1.76 | 0.10 | 0.929 | S 81% |
| 40 | 5.88 to 6.22 | 1.68 | 0.10 | 0.926 | S 81% |
| 41 | 5.90 to 6.24 | 1.66 | 0.08 | 0.925 | S 83% |
| 42 | 5.90 to 6.30 | 1.66 | 0.09 | 0.924 | S 83% |
| 43 | 5.92 to 6.72 | 1.69 | 0.08 | 0.917 | S 81% |
| 44 | 5.93 to 6.74 | 1.68 | 0.09 | 0.916 | S 81% |
| 45 | 5.97 to 6.76 | 1.66 | 0.08 | 0.916 | S 82% |
| 46 | 6.27 to 6.78 | 1.67 | 0.11 | 0.914 | S 80% |
| 47 | 6.32 to 6.80 | 1.66 | 0.10 | 0.912 | S 80% |
| 48 | 6.40 to 6.83 | 1.67 | 0.12 | 0.911 | S 80% |
| 49 | 6.61 to 7.06 | 1.62 | 0.14 | 0.906 | S 77% |
| 50 | 6.74 to 7.07 | 1.61 | 0.14 | 0.904 | S 79% |
| 51 | 6.81 to 7.13 | 1.57 | 0.14 | 0.903 | S 78% |
| 52 | 6.94 to 7.34 | 1.59 | 0.17 | 0.900 | S 74% |
| 53 | 7.04 to 7.47 | 1.64 | 0.33 | 0.898 | S 70% |
| 54 | 7.08 to 7.48 | 1.70 | 0.39 | 0.896 | S 67% |
| 55 | 7.46 to 8.09 | 1.64 | 0.64 | 0.880 | N 90% |
| 56 | 7.50 to 8.22 | 1.82 | 0.52 | 0.878 | N 89% |
| 57 | 7.52 to 8.31 | 1.79 | 0.51 | 0.876 | N 87% |
| 58 | 7.54 to 8.48 | 1.67 | 0.42 | 0.873 | N 86% |
| 59 | 7.60 to 8.55 | 1.57 | 0.35 | 0.871 | N 82% |
| 60 | 7.65 to 8.74 | 1.39 | 0.36 | 0.867 | N 79% |
| 61 | 8.45 to 9.10 | 1.04 | 0.40 | 0.849 | N 76% |
| 62 | 8.76 to 9.23 | 1.23 | 0.36 | 0.844 | N 76% |
| 63 | 8.94 to 9.37 | 1.24 | 0.34 | 0.840 | N 75% |
| 64 | 9.09 to 9.61 | 1.19 | 0.28 | 0.835 | N 76% |
| 65 | 9.12 to 10.13 | 1.22 | 0.18 | 0.831 | N 77% |
| 66 | 9.14 to 10.62 | 1.11 | 0.27 | 0.825 | N 76% |
| 67 | 9.73 to 11.44 | 0.42 | 0.32 | 0.794 | N 82% |
| 68 | 9.76 to 12.06 | 0.55 | 0.26 | 0.787 | N 82% |
| 69 | 9.82 to 12.10 | 0.47 | 0.29 | 0.785 | N 82% |
| 70 | 9.85 to 12.13 | 0.56 | 0.32 | 0.782 | N 81% |
| 71 | 10.03 to 12.28 | 0.65 | 0.31 | 0.777 | N 79% |
| 72 | 10.26 to 12.68 | 0.55 | 0.48 | 0.768 | N 78% |
| 73 | 16.11 to 17.32 | 0.80 | 0.02 | 0.567 | H 93% |
| 74 | 16.56 to 17.36 | 0.85 | 0.04 | 0.557 | H 94% |
| 75 | 16.88 to 17.98 | 0.83 | 0.02 | 0.542 | H 93% |
| 76 | 16.89 to 18.00 | 0.82 | 0.03 | 0.541 | H 93% |
| 77 | 17.16 to 18.02 | 0.78 | 0.04 | 0.533 | H 93% |
| 78 | 17.16 to 18.04 | 0.81 | 0.04 | 0.532 | H 93% |
| 79 | 18.55 to 19.05 | 1.39 | 0.06 | 0.495 | H 93% |
| 80 | 18.57 to 19.08 | 1.33 | 0.05 | 0.494 | H 93% |
| 81 | 18.58 to 19.10 | 1.33 | 0.09 | 0.493 | H 93% |
| 82 | 18.59 to 19.33 | 1.30 | 0.04 | 0.489 | H 94% |
| 83 | 18.59 to 19.38 | 1.30 | 0.05 | 0.488 | H 94% |
| 84 | 18.62 to 19.57 | 1.44 | 0.07 | 0.485 | H 93% |
| 85 | 98.20 to 98.26 | 0.06 | 0.00 | 0.000 | H 93% |
| 86 | 98.20 to 98.26 | 0.06 | 0.00 | 0.000 | H 93% |
| 87 | 98.21 to 98.27 | 0.06 | 0.00 | 0.000 | H 93% |
| 88 | 98.21 to 98.27 | 0.06 | 0.00 | 0.000 | H 93% |
| 89 | 98.75 to 98.80 | 0.04 | 0.00 | 0.000 | H 93% |
| 90 | 98.76 to 98.86 | 0.04 | 0.00 | 0.000 | H 93% |

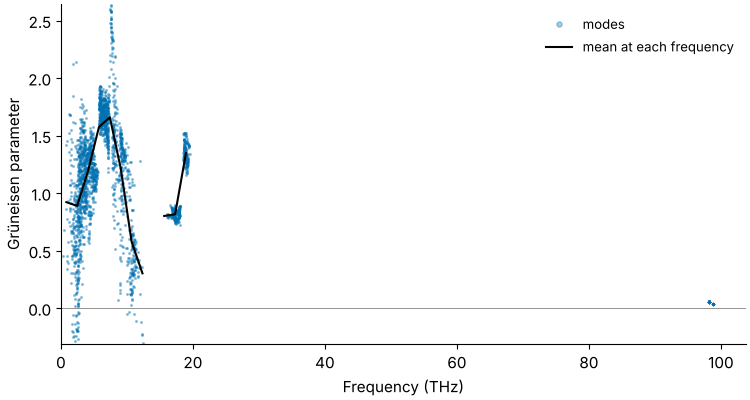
The volume Grüneisen parameters of 2,500 modes of S6 picked at random from the mesh, of which 6 lie outside the plot. A positive one softens as the crystal swells. Modes with a negative one hold 1.3% of the heat capacity at 300 K.

#### Expansion to first order

Warming at a fixed cell builds up a thermal pressure, positive in compression, whose slope with temperature is Σ c·γᵢ/V over the modes, where c is a mode's heat capacity. Letting the cell yield turns that into α = S·Σ c·γ/V. At 300 K, Cv = 2.4223 k per atom and V = 19.143 Å³ per atom, so Cv/V = 1.7470 MPa/K.

| Direction | γ, weighted by heat capacity | Thermal pressure's slope (MPa/K) | α (10⁻⁶/K) |
| --- | --- | --- | --- |
| xx | 0.872 | 1.523 | 8.68 |
| yy | 1.390 | 2.428 | 13.67 |
| zz | 1.374 | 2.400 | 15.50 |
| yz | 0.000 | 0.000 | 0.00 |
| xz | 0.038 | 0.066 | 6.08 |
| xy | 0.000 | 0.000 | 0.00 |

The first three add up to a volume coefficient of 37.9×10⁻⁶/K, and the shears are engineering strains. The tensor's principal values are 7.5, 13.7, 16.7×10⁻⁶/K. Zero-point motion alone swells the static cell by 0.83% in volume. The heat capacity at constant pressure adds T·V·α·C·α, which is 0.0350 k per atom at 300 K.

| T (K) | γ = αBV/Cv | α along a (10⁻⁶/K) | along b | along c | α volume | Volume over the static one (%) | Cp (J/(K mol of atoms)) |
| --- | --- | --- | --- | --- | --- | --- | --- |
| 30 | 0.905 | 0.86 | 1.18 | 0.58 | 2.64 | 0.836 | 1.809 |
| 40 | 0.962 | 1.51 | 2.26 | 1.43 | 5.23 | 0.840 | 3.368 |
| 50 | 1.016 | 2.27 | 3.40 | 2.45 | 8.16 | 0.846 | 4.983 |
| 75 | 1.105 | 4.09 | 6.17 | 5.11 | 15.42 | 0.876 | 8.662 |
| 100 | 1.144 | 5.36 | 8.43 | 7.41 | 21.26 | 0.922 | 11.551 |
| 125 | 1.158 | 6.19 | 10.07 | 9.24 | 25.58 | 0.981 | 13.740 |
| 150 | 1.164 | 6.78 | 11.22 | 10.70 | 28.80 | 1.049 | 15.419 |
| 200 | 1.166 | 7.62 | 12.58 | 12.85 | 33.19 | 1.205 | 17.794 |
| 250 | 1.166 | 8.23 | 13.28 | 14.30 | 35.99 | 1.378 | 19.356 |
| 300 | 1.165 | 8.68 | 13.67 | 15.30 | 37.85 | 1.563 | 20.430 |
| 350 | 1.164 | 9.01 | 13.91 | 15.99 | 39.14 | 1.756 | 21.198 |
| 400 | 1.164 | 9.26 | 14.06 | 16.50 | 40.07 | 1.954 | 21.767 |
| 450 | 1.164 | 9.45 | 14.17 | 16.86 | 40.74 | 2.156 | 22.206 |
| 500 | 1.163 | 9.60 | 14.24 | 17.14 | 41.25 | 2.361 | 22.556 |
| 600 | 1.162 | 9.81 | 14.34 | 17.52 | 41.95 | 2.778 | 23.097 |
| 700 | 1.159 | 9.96 | 14.39 | 17.76 | 42.40 | 3.199 | 23.519 |
| 800 | 1.156 | 10.06 | 14.43 | 17.91 | 42.70 | 3.625 | 23.882 |
| 900 | 1.152 | 10.15 | 14.45 | 18.02 | 42.91 | 4.053 | 24.211 |
| 1000 | 1.148 | 10.21 | 14.46 | 18.10 | 43.07 | 4.483 | 24.516 |

Under 30 K the mesh is too coarse for the few modes that count.

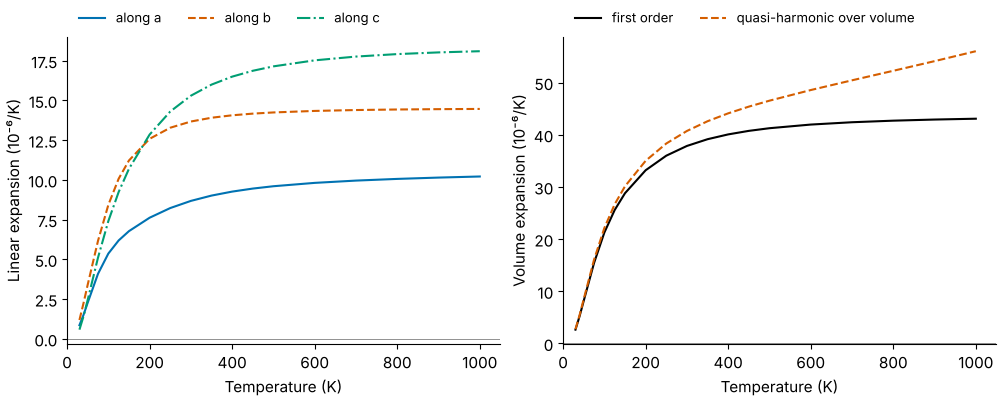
The coefficients of thermal expansion of S6, along the conventional cell's axes to first order (left) and of its volume (right). The quasi-harmonic curve ends where its least free energy leaves the volumes in the fit, or at 1,000 K.

#### The quasi-harmonic approximation over volume

At each of these volumes the cell's shape and the atoms were relaxed in the static potential, and the phonons were calculated again. Energies are in meV per atom, the static one being measured from the static minimum.

| Change (%) | Volume (Å³/atom) | Static energy | Static pressure (GPa) | Lowest mode (THz) | Mean (THz) | Phonons' free energy at 0 K | 300 K | 600 K | 900 K | In the fit |
| --- | --- | --- | --- | --- | --- | --- | --- | --- | --- | --- |
| −3.5 | 18.473 | 4.20 | 2.079 | 0.34 | 13.841 | 85.86 | 47.79 | −55.18 | −194.08 | yes |
| −2.0 | 18.760 | 1.33 | 1.138 | 0.34 | 13.703 | 85.01 | 46.27 | −57.84 | −197.95 | yes |
| −1.0 | 18.951 | 0.33 | 0.553 | 0.33 | 13.613 | 84.45 | 45.25 | −59.64 | −200.56 | yes |
| 0.0 | 19.143 | 0.00 | 0.000 | 0.33 | 13.526 | 83.91 | 44.26 | −61.39 | −203.11 | yes |
| 1.0 | 19.334 | 0.32 | −0.524 | 0.31 | 13.441 | 83.38 | 43.26 | −63.18 | −205.74 | yes |
| 2.0 | 19.526 | 1.24 | −1.016 | 0.30 | 13.355 | 82.85 | 42.17 | −65.14 | −208.60 | yes |
| 3.5 | 19.813 | 3.68 | −1.703 | 0.30 | 13.245 | 82.17 | 40.94 | −67.32 | −211.78 | yes |
| 5.0 | 20.100 | 7.32 | −2.346 | 0.29 | 13.124 | 81.42 | 39.37 | −70.16 | −215.94 | yes |
| 7.0 | 20.483 | 13.85 | −3.106 | 0.27 | 12.974 | 80.48 | 37.32 | −73.92 | −221.46 | yes |
| 9.5 | 20.961 | 24.40 | −3.939 | 0.25 | 12.809 | 79.46 | 35.00 | −78.20 | −227.77 | yes |

The static energy is fitted by a third-order Birch–Murnaghan curve, which gives the calculated pressures within 0.01 GPa, and the phonons' free energy by a parabola, which misses it at 300 K by at most 0.133 meV per atom. Their sum F is least at the equilibrium volume. There B = V·∂²F/∂V², α = (∂s/∂V)/B with s the entropy, and Cp = Cv + T·V·B·α².

| T (K) | Volume (Å³/atom) | B (GPa) | α volume (10⁻⁶/K) | The same to first order | Cp (J/(K mol of atoms)) |
| --- | --- | --- | --- | --- | --- |
| 0 | 19.3020 | 52.8 | 0.0 | 0.0 | 0.000 |
| 50 | 19.3045 | 52.8 | 8.5 | 8.2 | 5.062 |
| 75 | 19.3101 | 52.6 | 16.0 | 15.4 | 8.771 |
| 100 | 19.3194 | 52.4 | 22.1 | 21.3 | 11.665 |
| 125 | 19.3312 | 52.2 | 26.7 | 25.6 | 13.851 |
| 150 | 19.3449 | 51.9 | 30.1 | 28.8 | 15.526 |
| 200 | 19.3766 | 51.3 | 35.0 | 33.2 | 17.894 |
| 250 | 19.4127 | 50.8 | 38.3 | 36.0 | 19.450 |
| 300 | 19.4507 | 50.2 | 40.7 | 37.9 | 20.520 |
| 350 | 19.4917 | 49.6 | 42.6 | 39.1 | 21.287 |
| 400 | 19.5340 | 49.0 | 44.1 | 40.1 | 21.857 |
| 450 | 19.5776 | 48.4 | 45.4 | 40.7 | 22.300 |
| 500 | 19.6224 | 47.8 | 46.5 | 41.3 | 22.657 |
| 600 | 19.7163 | 46.6 | 48.6 | 42.0 | 23.223 |
| 700 | 19.8140 | 45.4 | 50.4 | 42.4 | 23.684 |
| 800 | 19.9160 | 44.2 | 52.3 | 42.7 | 24.100 |
| 900 | 20.0224 | 42.9 | 54.1 | 42.9 | 24.497 |
| 1000 | 20.1325 | 41.7 | 56.0 | 43.1 | 24.888 |

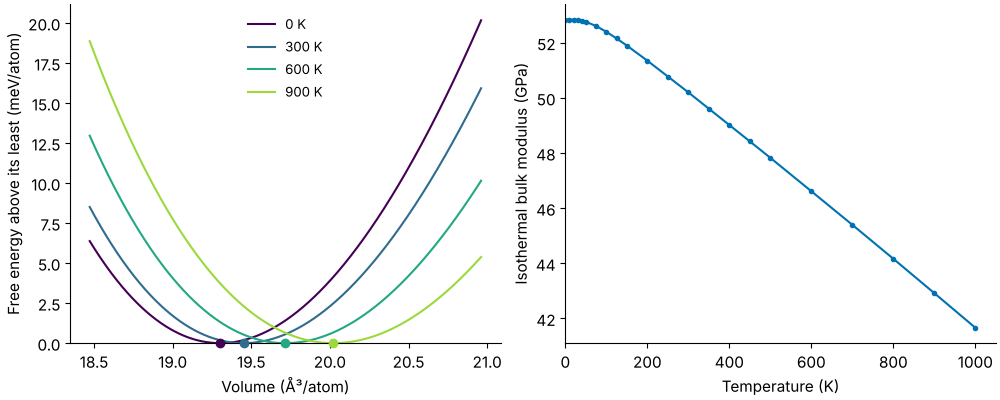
The fitted quasi-harmonic free energy of S6 against volume, each curve measured from its own lowest value, with a dot on each minimum that lies inside the range (left). The bulk modulus is the curvature at the minimum (right).

#### Error bars

The first-order calculation was repeated with a supercell of 240 atoms, a mesh of 12×8×2 and strains of ±1.0%. Its lowest mode is 0.27 THz. At 300 K the two runs give the following.

| Run | α along a (10⁻⁶/K) | along b | along c | α volume | γ = αBV/Cv | Static B (GPa) | Cp (J/(K mol of atoms)) | Entropy (J/(K mol of atoms)) |
| --- | --- | --- | --- | --- | --- | --- | --- | --- |
| Main | 8.68 | 13.67 | 15.30 | 37.85 | 1.16 | 53.77 | 20.43 | 25.82 |
| Repeated | 9.50 | 13.56 | 15.07 | 38.32 | 1.18 | 53.75 | 20.44 | 25.85 |

The fit over volume was repeated without an outer volume.

| Fit | B (GPa) | α volume (10⁻⁶/K) |
| --- | --- | --- |
| All volumes | 50.20 | 40.72 |
| Without the smallest | 50.18 | 40.62 |
| Without the largest | 50.10 | 40.84 |

| Value | Source | Arithmetic | Change |
| --- | --- | --- | --- |
| Volume expansion, first order (10⁻⁶/K) | supercell, mesh and strain | 38.32 − 37.85 | 0.47 |
| Volume expansion, first order (10⁻⁶/K) | the two theories | 40.72 − 37.85 | 2.87 |
| Volume expansion, quasi-harmonic over volume (10⁻⁶/K) | the two theories | 37.85 − 40.72 | −2.87 |
| Volume expansion, quasi-harmonic over volume (10⁻⁶/K) | the fit's range | 40.84 − 40.72 | 0.12 |
| Grüneisen parameter, αBV/Cv | supercell, mesh and strain | 1.18 − 1.16 | 0.02 |
| Grüneisen parameter, αBV/Cv | the two theories | 2.87 × 0.0308, which is BV/Cv in 10⁶ K | 0.09 |
| Cp (J/(K mol of atoms)) | supercell, mesh and strain | 20.44 − 20.43 | 0.01 |
| Cp (J/(K mol of atoms)) | the expansion's bar | 2 × 2.91/37.85 × 0.29, which is Cp − Cv | 0.04 |
| Vibrational entropy (J/(K mol of atoms)) | supercell, mesh and strain | 25.85 − 25.82 | 0.03 |
| Static bulk modulus (GPa) | supercell, mesh and strain | 53.75 − 53.77 | −0.02 |
| Bulk modulus, quasi-harmonic over volume (GPa) | the fit's range | 50.10 − 50.20 | −0.10 |

A value's bar is the root of the sum of the squares of its changes, and at least one in the last place that is printed.

### The polymorph's values

| At 300 K | Value | Error bar | The bar covers |
| --- | --- | --- | --- |
| Volume expansion, first order (10⁻⁶/K) | 37.9 | ±2.9 | supercell, mesh and strain; the two theories |
| Volume expansion, quasi-harmonic over volume (10⁻⁶/K) | 40.7 | ±2.9 | the two theories; the fit's range |
| Grüneisen parameter, αBV/Cv | 1.16 | ±0.09 | supercell, mesh and strain; the two theories |
| Cp (J/(K mol of atoms)) | 20.43 | ±0.04 | supercell, mesh and strain; the expansion's bar |
| Vibrational entropy (J/(K mol of atoms)) | 25.82 | ±0.03 | supercell, mesh and strain |
| Static bulk modulus (GPa) | 53.8 | ±0.1 | supercell, mesh and strain |
| Bulk modulus, quasi-harmonic over volume (GPa) | 50.2 | ±0.1 | the fit's range |
| Cp (J/(g K)) | 0.459 | ±0.001 | supercell, mesh and strain; the expansion's bar |
| Debye temperature of the hot limit, from the mean square frequency (K) | 1664 | not calculated | nothing |

The linear expansion of S6 at 300 K, to first order and in 10⁻⁶/K, is:

| Run | Along a | Along b | Along c | Least principal value | Middle | Greatest |
| --- | --- | --- | --- | --- | --- | --- |
| Main | 8.7 | 13.7 | 15.3 | 7.5 | 13.7 | 16.7 |
| Repeated with other settings | 9.5 | 13.6 | 15.1 | 8.3 | 13.6 | 16.5 |

As a test, six supercells were drawn from the harmonic phonons' own distribution of displacements, with zero-point motion. This is the rms force that the harmonic constants miss in them, as a share of the whole, at the first of 100, 300 and 600 K where it passes 40%. A large share need not shift an element's mean frequency much.

| T (K) | All atoms of S6 | H | N | S | Sr |
| --- | --- | --- | --- | --- | --- |
| 100 | 54% | 55% | 55% | 14% | 26% |

No bar covers anharmonicity beyond the quasi-harmonic level or the functional's error. In S6 54% of the rms force at 100 K isn't harmonic, so its values at that temperature and above are rough. No separate long-range electric term is added to the phonons, so the splitting of longitudinal from transverse optical modes is missing at Γ and rough near it. Values above room temperature assume that the phase survives.

## Powder patterns and thermal motion of polymorph S6

DFT here is VASP in r²SCAN+rVV10.

The phonons here are calculated in the learned interatomic potential that was used for the structure search.

A powder pattern is how a laboratory would recognise the phase. The lines' places follow from the cell by Bragg's law, λ = 2d sin θ, and their strengths from the structure factor F = Σ f·exp(−2π² g·U·g)·exp(2πi g·r), summed over the atoms. Here g is the reciprocal vector of length 1/d, r an atom's place, U its tensor of mean square displacements, and f its scattering strength. For X-rays f starts at the atomic number and falls with sin θ/λ, and for neutrons it's a fixed length, which doesn't grow with the atomic number. Both come from standard tables for neutral, natural atoms. The wavelength is set to λ = 1.5406 Å (copper Kα₁) throughout.

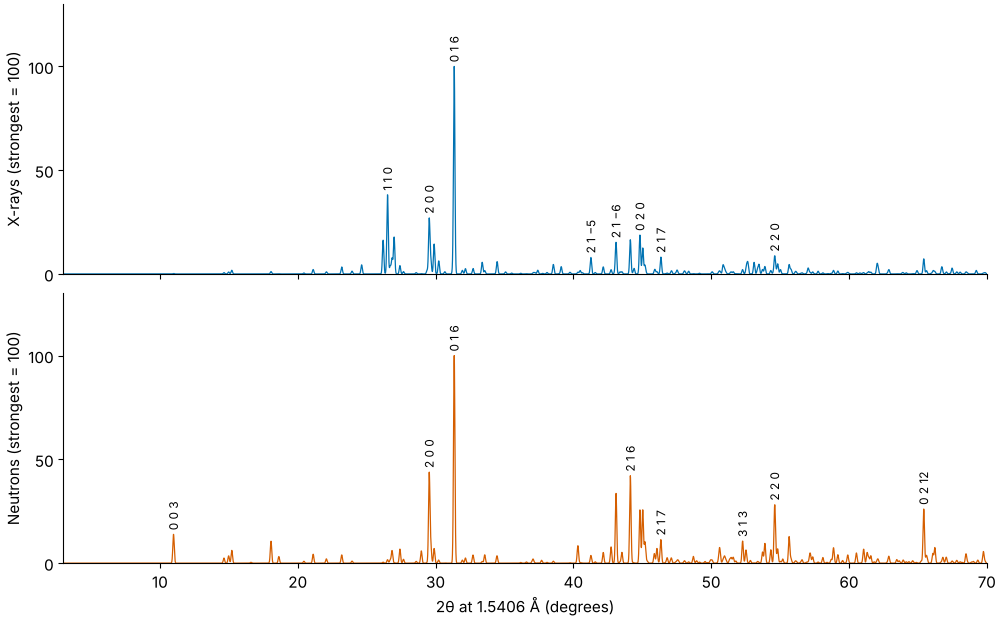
The calculated powder pattern of S6, for X-rays (top) and neutrons (bottom). Lines are given a full width of 0.12°, and some strong peaks are labelled, in the conventional cell of S6, by the reflection that adds the most at their top.

### Polymorph S6

DFT's static cell, in P2_1/m, has a = 6.018, b = 4.022 and c = 23.995 Å, with α = 90.0°, β = 92.1° and γ = 90.0°. The thermal strain comes from the learned potential's phonons in twelve strained cells. To first order it is the elastic compliance times Σ E·γ/V, where E is a mode's energy with its zero-point part, γ its Grüneisen tensor and V the volume. At 300 K that gives 0.47%, 0.44% and 0.64% along a, b and c. The cell then has a = 6.046, b = 4.040 and c = 24.149 Å, with α = 90.0°, β = 91.8° and γ = 90.0°, which is 1.6% larger in volume. The fractional coordinates are left as DFT's.

#### Thermal motion

An atom of mass m has U = Σ E·e·e*/(m·ω²), averaged over the mesh's wave vectors and summed over the branches, where E is a mode's energy with its zero-point part and e the atom's part of its eigenvector. These come from the learned potential's harmonic phonons, on a mesh of 18×12×2. A finite mesh misses a little of the longest waves' motion. At 300 K the distinct sites have the following, in Å², with B = 8π²U for the mean.

| Element and Wyckoff letter | x | y | z | Least U | Middle | Greatest | Mean U | B |
| --- | --- | --- | --- | --- | --- | --- | --- | --- |
| H e | 0.0540 | 0.7500 | 0.7722 | 0.0143 | 0.0407 | 0.0450 | 0.0334 | 2.63 |
| H e | 0.5716 | 0.2500 | 0.8952 | 0.0142 | 0.0408 | 0.0450 | 0.0334 | 2.63 |
| H e | 0.1511 | 0.7500 | 0.4376 | 0.0153 | 0.0429 | 0.0484 | 0.0356 | 2.81 |
| N e | 0.2143 | 0.7500 | 0.7895 | 0.0097 | 0.0098 | 0.0113 | 0.0103 | 0.81 |
| N e | 0.7267 | 0.2500 | 0.8778 | 0.0096 | 0.0098 | 0.0114 | 0.0103 | 0.81 |
| N e | 0.3110 | 0.7500 | 0.4549 | 0.0098 | 0.0099 | 0.0132 | 0.0109 | 0.86 |
| S e | 0.7103 | 0.2500 | 0.7160 | 0.0077 | 0.0088 | 0.0098 | 0.0088 | 0.69 |
| S e | 0.2438 | 0.7500 | 0.9513 | 0.0078 | 0.0087 | 0.0095 | 0.0087 | 0.69 |
| S e | 0.8052 | 0.2500 | 0.3812 | 0.0075 | 0.0087 | 0.0102 | 0.0088 | 0.69 |
| Sr e | 0.7419 | 0.7500 | 0.9563 | 0.0074 | 0.0087 | 0.0091 | 0.0084 | 0.66 |
| Sr e | 0.2070 | 0.2500 | 0.7111 | 0.0076 | 0.0086 | 0.0091 | 0.0084 | 0.66 |
| Sr e | 0.6188 | 0.7500 | 0.8045 | 0.0073 | 0.0075 | 0.0101 | 0.0083 | 0.66 |
| Sr e | 0.1271 | 0.2500 | 0.8628 | 0.0072 | 0.0075 | 0.0102 | 0.0083 | 0.65 |
| Sr e | 0.6992 | 0.7500 | 0.6235 | 0.0077 | 0.0090 | 0.0093 | 0.0087 | 0.68 |
| Sr e | 0.7162 | 0.7500 | 0.4696 | 0.0075 | 0.0076 | 0.0119 | 0.0090 | 0.71 |

| T (K) | Mean U of H | Mean U of N | Mean U of S | Mean U of Sr |
| --- | --- | --- | --- | --- |
| 0 | 0.0234 | 0.0044 | 0.0028 | 0.0018 |
| 100 | 0.0250 | 0.0054 | 0.0039 | 0.0032 |
| 200 | 0.0288 | 0.0077 | 0.0062 | 0.0058 |
| 300 | 0.0341 | 0.0105 | 0.0087 | 0.0085 |
| 400 | 0.0404 | 0.0135 | 0.0114 | 0.0113 |
| 600 | 0.0547 | 0.0197 | 0.0169 | 0.0168 |
| 900 | 0.0776 | 0.0291 | 0.0251 | 0.0251 |

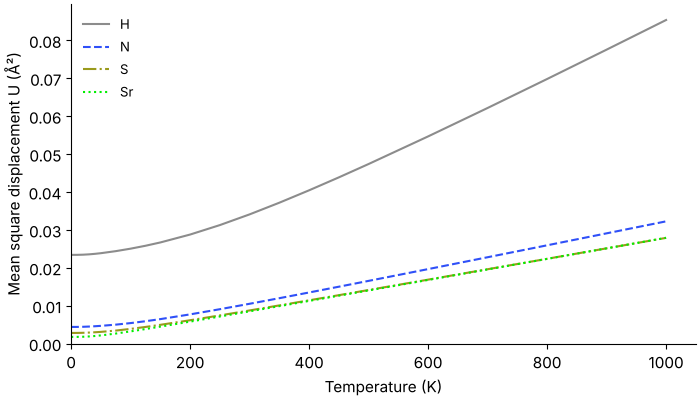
The harmonic mean square displacement along one direction in S6, averaged over directions and over each element's atoms. What remains at 0 K is zero-point motion.

#### The strongest X-ray line, worked through

For 0 1 6, d = 2.8507 Å, so 2θ = 31.35° and sin θ/λ = 0.1754 per Å. Each element's sum is over its atoms in the calculated cell of 30, and holds their phases and thermal factors.

| Element | f (electrons) | Sum, real part | Imaginary part |
| --- | --- | --- | --- |
| H | 0.64 | 3.922 | 0.000 |
| N | 4.96 | 5.824 | 0.000 |
| S | 11.80 | 5.673 | 0.000 |
| Sr | 31.05 | 11.144 | 0.000 |

Adding f times each sum gives |F| = 444.4 electrons. The line's strength is |F|² times the number of equivalent reflections, 4, times the Lorentz and polarisation factor (1 + cos²2θ)/(sin²θ·cos θ) = 24.6. Neutrons have the same form without the factor 1 + cos²2θ.

#### Lines

From 2θ = 3.1° to 70°, 145 distinct reflections reach 1% of the strongest for X-rays or for neutrons. Reflections that overlap are listed apart.

| h k l | d (Å) | 2θ (°) | Equivalents | X-ray F (electrons) | X-ray strength (strongest = 100) | Neutron F (fm) | Neutron strength (strongest = 100) |
| --- | --- | --- | --- | --- | --- | --- | --- |
| 0 0 3 | 8.0454 | 10.99 | 2 | 10.5 | 0.2 | 25.5 | 13.9 |
| 1 0 0 | 6.0426 | 14.65 | 2 | 23.1 | 0.7 | 14.2 | 2.4 |
| 1 0 −1 | 5.9064 | 14.99 | 2 | 28.4 | 1.0 | 17.4 | 3.5 |
| 1 0 1 | 5.8180 | 15.22 | 2 | 39.4 | 1.8 | 23.4 | 6.2 |
| 1 0 −3 | 4.9076 | 18.06 | 2 | 38.0 | 1.2 | 36.3 | 10.6 |
| 1 0 3 | 4.7590 | 18.63 | 2 | 10.2 | 0.1 | 20.5 | 3.2 |
| 1 0 4 | 4.2030 | 21.12 | 2 | 60.6 | 2.1 | 27.0 | 4.3 |
| 0 0 6 | 4.0227 | 22.08 | 2 | 44.0 | 1.0 | 19.5 | 2.1 |
| 1 0 −5 | 3.8318 | 23.19 | 2 | 84.0 | 3.4 | 28.4 | 4.0 |
| 1 0 5 | 3.7140 | 23.94 | 2 | 54.9 | 1.4 | 14.6 | 1.0 |
| 0 1 3 | 3.6105 | 24.64 | 4 | 72.1 | 4.4 | 0.0 | 0.0 |
| 1 0 −6 | 3.3991 | 26.20 | 2 | 209.8 | 16.3 | 11.0 | 0.5 |
| 1 1 0 | 3.3586 | 26.52 | 4 | 230.1 | 38.3 | 14.7 | 1.6 |
| 1 1 −1 | 3.3347 | 26.71 | 4 | 72.8 | 3.8 | 14.6 | 1.6 |
| 1 1 1 | 3.3185 | 26.84 | 4 | 103.0 | 7.5 | 28.5 | 6.0 |
| 1 0 6 | 3.3002 | 27.00 | 2 | 225.8 | 17.8 | 7.1 | 0.2 |
| 1 1 −2 | 3.2506 | 27.42 | 4 | 77.5 | 4.0 | 30.8 | 6.8 |
| 1 1 2 | 3.2209 | 27.67 | 4 | 41.4 | 1.1 | 16.3 | 1.9 |
| 1 1 3 | 3.0800 | 28.97 | 4 | 16.7 | 0.2 | 30.3 | 5.9 |
| 1 0 −7 | 3.0369 | 29.39 | 2 | 76.3 | 1.7 | 8.6 | 0.2 |
| 2 0 0 | 3.0213 | 29.54 | 2 | 304.0 | 26.6 | 118.0 | 43.2 |
| 2 0 −1 | 3.0098 | 29.66 | 2 | 150.4 | 6.5 | 51.7 | 8.2 |
| 2 0 1 | 2.9861 | 29.90 | 2 | 227.2 | 14.5 | 48.3 | 7.1 |
| 1 0 7 | 2.9544 | 30.23 | 2 | 104.7 | 3.0 | 19.2 | 1.1 |
| 2 0 −2 | 2.9532 | 30.24 | 2 | 108.1 | 3.2 | 5.5 | 0.1 |
| 1 1 4 | 2.9127 | 30.67 | 4 | 44.0 | 1.0 | 1.7 | 0.0 |
| 2 0 −3 | 2.8587 | 31.26 | 2 | 89.2 | 2.0 | 1.8 | 0.0 |
| 0 1 6 | 2.8507 | 31.35 | 4 | 444.4 | 100.0 | 134.2 | 100.0 |
| 2 0 3 | 2.7991 | 31.95 | 2 | 84.5 | 1.7 | 23.4 | 1.5 |
| 1 1 −5 | 2.7802 | 32.17 | 4 | 73.2 | 2.6 | 21.6 | 2.5 |
| 2 0 −4 | 2.7368 | 32.69 | 2 | 16.5 | 0.1 | 20.7 | 1.1 |
| 1 0 −8 | 2.7345 | 32.72 | 2 | 76.5 | 1.4 | 23.6 | 1.4 |
| 1 1 5 | 2.7343 | 32.73 | 4 | 51.5 | 1.2 | 17.3 | 1.5 |
| 0 0 9 | 2.6818 | 33.38 | 2 | 159.8 | 5.6 | 18.3 | 0.8 |
| 2 0 4 | 2.6676 | 33.57 | 2 | 76.4 | 1.3 | 38.8 | 3.7 |
| 1 1 −6 | 2.6010 | 34.45 | 4 | 86.3 | 3.1 | 25.4 | 3.0 |
| 2 0 −5 | 2.5987 | 34.49 | 2 | 124.6 | 3.2 | 16.7 | 0.7 |
| 1 0 9 | 2.4227 | 37.08 | 2 | 40.9 | 0.3 | 29.3 | 1.7 |
| 2 1 1 | 2.4014 | 37.42 | 4 | 72.2 | 1.8 | 5.4 | 0.1 |
| 1 1 7 | 2.3848 | 37.69 | 4 | 6.5 | 0.0 | 16.3 | 1.1 |
| 2 1 −3 | 2.3336 | 38.55 | 4 | 119.4 | 4.6 | 15.8 | 0.9 |
| 2 1 3 | 2.3009 | 39.12 | 4 | 106.2 | 3.5 | 2.9 | 0.0 |
| 0 1 9 | 2.2344 | 40.33 | 4 | 53.9 | 0.8 | 47.4 | 7.8 |
| 2 1 4 | 2.2261 | 40.49 | 4 | 68.9 | 1.4 | 1.7 | 0.0 |
| 2 1 −5 | 2.1856 | 41.27 | 4 | 169.6 | 8.0 | 33.3 | 3.7 |
| 2 1 5 | 2.1412 | 42.17 | 4 | 113.5 | 3.4 | 39.9 | 5.1 |
| 1 1 −9 | 2.1141 | 42.74 | 4 | 89.8 | 2.1 | 49.8 | 7.8 |
| 2 1 −6 | 2.0973 | 43.10 | 4 | 245.6 | 15.2 | 104.0 | 33.6 |
| 1 1 9 | 2.0778 | 43.52 | 4 | 65.3 | 1.0 | 41.2 | 5.2 |
| 2 1 6 | 2.0503 | 44.13 | 4 | 263.4 | 16.5 | 118.8 | 42.1 |
| 2 0 −9 | 2.0383 | 44.41 | 2 | 147.0 | 2.5 | 4.8 | 0.0 |
| 0 2 0 | 2.0201 | 44.83 | 2 | 404.1 | 18.8 | 132.9 | 25.6 |
| 0 0 12 | 2.0114 | 45.04 | 2 | 328.9 | 12.3 | 130.2 | 24.4 |
| 2 1 −7 | 2.0049 | 45.19 | 4 | 132.6 | 4.0 | 57.1 | 9.3 |
| 3 0 1 | 2.0019 | 45.26 | 2 | 74.9 | 0.6 | 36.8 | 1.9 |
| 3 0 2 | 1.9765 | 45.88 | 2 | 78.6 | 0.7 | 57.4 | 4.6 |
| 2 0 9 | 1.9745 | 45.92 | 2 | 126.6 | 1.7 | 3.7 | 0.0 |
| 3 0 −3 | 1.9688 | 46.07 | 2 | 99.8 | 1.1 | 71.5 | 7.1 |
| 0 2 3 | 1.9593 | 46.30 | 4 | 8.9 | 0.0 | 25.9 | 1.8 |
| 2 1 7 | 1.9572 | 46.36 | 4 | 195.3 | 8.1 | 61.1 | 10.2 |
| 3 0 3 | 1.9393 | 46.81 | 2 | 62.7 | 0.4 | 43.9 | 2.6 |
| 3 0 −4 | 1.9292 | 47.07 | 2 | 43.6 | 0.2 | 30.6 | 1.2 |
| 1 0 −12 | 1.9270 | 47.12 | 2 | 118.2 | 1.4 | 35.8 | 1.7 |
| 2 1 −8 | 1.9116 | 47.53 | 4 | 92.8 | 1.7 | 13.6 | 0.5 |
| 1 2 1 | 1.9084 | 47.61 | 4 | 30.3 | 0.2 | 20.8 | 1.1 |
| 3 0 −5 | 1.8804 | 48.37 | 2 | 117.1 | 1.3 | 22.0 | 0.6 |
| 1 2 −3 | 1.8680 | 48.71 | 4 | 28.4 | 0.2 | 35.9 | 3.2 |
| 1 2 3 | 1.8595 | 48.94 | 4 | 8.3 | 0.0 | 21.4 | 1.1 |
| 3 0 −6 | 1.8246 | 49.95 | 2 | 22.8 | 0.0 | 34.1 | 1.4 |
| 1 2 4 | 1.8207 | 50.06 | 4 | 47.2 | 0.4 | 23.6 | 1.3 |
| 3 1 0 | 1.8026 | 50.60 | 4 | 28.6 | 0.1 | 41.4 | 4.0 |
| 3 1 −1 | 1.8014 | 50.63 | 4 | 23.0 | 0.1 | 31.6 | 2.4 |
| 0 1 12 | 1.8006 | 50.66 | 4 | 64.1 | 0.7 | 23.6 | 1.3 |
| 3 1 1 | 1.7938 | 50.86 | 4 | 155.2 | 4.2 | 26.4 | 1.6 |
| 3 1 −2 | 1.7903 | 50.97 | 4 | 114.5 | 2.3 | 36.5 | 3.1 |
| 1 2 −5 | 1.7870 | 51.07 | 4 | 68.4 | 0.8 | 24.8 | 1.4 |
| 3 0 6 | 1.7784 | 51.33 | 2 | 45.4 | 0.2 | 37.8 | 1.6 |
| 3 1 2 | 1.7754 | 51.43 | 4 | 53.6 | 0.5 | 22.3 | 1.1 |
| 2 1 9 | 1.7740 | 51.47 | 4 | 37.1 | 0.2 | 23.9 | 1.3 |
| 3 1 −3 | 1.7698 | 51.60 | 4 | 79.2 | 1.0 | 35.1 | 2.8 |
| 3 0 −7 | 1.7639 | 51.79 | 2 | 35.4 | 0.1 | 30.2 | 1.0 |
| 3 1 3 | 1.7483 | 52.28 | 4 | 101.0 | 1.7 | 66.1 | 9.8 |
| 3 1 −4 | 1.7409 | 52.52 | 4 | 75.9 | 0.9 | 53.4 | 6.3 |
| 1 1 −12 | 1.7393 | 52.58 | 4 | 144.1 | 3.3 | 3.2 | 0.0 |
| 1 2 −6 | 1.7366 | 52.66 | 4 | 177.1 | 5.0 | 9.1 | 0.2 |
| 2 1 −10 | 1.7311 | 52.84 | 4 | 7.1 | 0.0 | 24.3 | 1.3 |
| 1 2 6 | 1.7230 | 53.11 | 4 | 189.4 | 5.6 | 6.4 | 0.1 |
| 3 0 7 | 1.7155 | 53.36 | 2 | 166.3 | 2.1 | 25.2 | 0.7 |
| 1 1 12 | 1.7122 | 53.47 | 4 | 165.8 | 4.2 | 7.1 | 0.1 |
| 3 1 −5 | 1.7048 | 53.72 | 4 | 118.5 | 2.1 | 49.9 | 5.3 |
| 3 0 −8 | 1.7005 | 53.87 | 2 | 104.8 | 0.8 | 37.4 | 1.5 |
| 2 0 −12 | 1.6995 | 53.90 | 2 | 195.8 | 2.9 | 88.0 | 8.2 |
| 2 1 10 | 1.6873 | 54.33 | 4 | 105.7 | 1.7 | 55.4 | 6.4 |
| 2 2 0 | 1.6793 | 54.61 | 4 | 231.5 | 7.9 | 111.7 | 26.0 |
| 2 2 −1 | 1.6773 | 54.68 | 4 | 115.4 | 2.0 | 49.3 | 5.1 |
| 2 2 1 | 1.6732 | 54.82 | 4 | 177.3 | 4.6 | 48.2 | 4.8 |
| 3 1 5 | 1.6731 | 54.83 | 4 | 25.5 | 0.1 | 30.2 | 1.9 |
| 1 2 7 | 1.6676 | 55.02 | 4 | 84.6 | 1.0 | 18.3 | 0.7 |
| 2 2 −2 | 1.6673 | 55.03 | 4 | 86.5 | 1.1 | 8.3 | 0.1 |
| 3 1 −6 | 1.6629 | 55.19 | 4 | 16.5 | 0.0 | 31.1 | 2.0 |
| 2 0 12 | 1.6501 | 55.66 | 2 | 225.5 | 3.6 | 111.4 | 12.6 |
| 2 1 −11 | 1.6465 | 55.79 | 4 | 125.4 | 2.2 | 32.3 | 2.1 |
| 0 2 9 | 1.6136 | 57.03 | 4 | 129.1 | 2.2 | 14.7 | 0.4 |
| 2 2 4 | 1.6105 | 57.15 | 4 | 61.0 | 0.5 | 35.9 | 2.5 |
| 0 0 15 | 1.6091 | 57.20 | 2 | 56.2 | 0.2 | 53.9 | 2.8 |
| 2 0 −13 | 1.6049 | 57.37 | 2 | 110.8 | 0.8 | 55.8 | 3.0 |
| 2 2 −5 | 1.5949 | 57.76 | 4 | 101.2 | 1.3 | 16.6 | 0.5 |
| 3 0 9 | 1.5863 | 58.10 | 2 | 93.5 | 0.6 | 53.5 | 2.7 |
| 3 0 −10 | 1.5714 | 58.71 | 2 | 69.9 | 0.3 | 44.0 | 1.8 |
| 1 0 −15 | 1.5674 | 58.87 | 2 | 127.6 | 1.0 | 68.2 | 4.3 |
| 3 1 −8 | 1.5673 | 58.88 | 4 | 68.1 | 0.6 | 34.3 | 2.2 |
| 2 0 13 | 1.5597 | 59.19 | 2 | 148.9 | 1.4 | 63.3 | 3.7 |
| 1 2 9 | 1.5515 | 59.54 | 4 | 35.2 | 0.2 | 26.4 | 1.3 |
| 1 0 15 | 1.5427 | 59.91 | 2 | 110.2 | 0.7 | 65.8 | 3.9 |
| 3 1 8 | 1.5283 | 60.53 | 4 | 63.2 | 0.5 | 50.1 | 4.5 |
| 3 1 −9 | 1.5163 | 61.06 | 4 | 73.6 | 0.6 | 61.8 | 6.7 |
| 4 0 −1 | 1.5107 | 61.31 | 2 | 62.5 | 0.2 | 60.5 | 3.2 |
| 4 0 0 | 1.5106 | 61.32 | 2 | 53.8 | 0.2 | 45.1 | 1.8 |
| 3 0 −11 | 1.5080 | 61.43 | 2 | 136.1 | 1.0 | 54.2 | 2.6 |
| 4 0 1 | 1.5047 | 61.59 | 2 | 122.0 | 0.8 | 62.0 | 3.3 |
| 0 1 15 | 1.4949 | 62.03 | 4 | 195.6 | 4.2 | 24.4 | 1.0 |
| 4 0 2 | 1.4931 | 62.12 | 2 | 155.5 | 1.3 | 32.3 | 0.9 |
| 3 1 9 | 1.4766 | 62.89 | 4 | 38.2 | 0.2 | 43.3 | 3.1 |
| 4 0 −4 | 1.4766 | 62.89 | 2 | 151.2 | 1.2 | 7.1 | 0.0 |
| 3 1 −10 | 1.4645 | 63.47 | 4 | 29.2 | 0.1 | 32.2 | 1.7 |
| 2 1 13 | 1.4551 | 63.93 | 4 | 39.6 | 0.2 | 26.8 | 1.2 |
| 1 1 15 | 1.4412 | 64.62 | 4 | 31.3 | 0.1 | 26.7 | 1.1 |
| 2 2 −9 | 1.4348 | 64.94 | 4 | 122.4 | 1.5 | 3.7 | 0.0 |
| 0 2 12 | 1.4253 | 65.43 | 4 | 267.6 | 7.0 | 124.8 | 24.7 |
| 3 2 1 | 1.4220 | 65.60 | 4 | 61.8 | 0.4 | 34.3 | 1.9 |
| 2 1 −14 | 1.4214 | 65.63 | 4 | 112.8 | 1.2 | 33.8 | 1.8 |
| 3 2 2 | 1.4128 | 66.08 | 4 | 64.4 | 0.4 | 53.1 | 4.4 |
| 2 2 9 | 1.4120 | 66.12 | 4 | 105.0 | 1.1 | 2.1 | 0.0 |
| 3 2 −3 | 1.4099 | 66.23 | 4 | 81.8 | 0.6 | 66.0 | 6.8 |
| 4 1 −3 | 1.4008 | 66.72 | 4 | 106.3 | 1.1 | 1.7 | 0.0 |
| 4 1 2 | 1.4005 | 66.74 | 4 | 137.6 | 1.8 | 1.8 | 0.0 |
| 3 2 3 | 1.3990 | 66.82 | 4 | 51.8 | 0.3 | 40.2 | 2.5 |
| 3 2 −4 | 1.3952 | 67.02 | 4 | 36.1 | 0.1 | 27.9 | 1.2 |
| 1 2 −12 | 1.3943 | 67.07 | 4 | 97.0 | 0.9 | 35.9 | 2.0 |
| 4 1 −4 | 1.3869 | 67.48 | 4 | 128.0 | 1.5 | 16.7 | 0.4 |
| 4 1 −5 | 1.3690 | 68.48 | 4 | 90.1 | 0.7 | 50.4 | 3.8 |
| 2 1 −15 | 1.3560 | 69.23 | 4 | 139.7 | 1.7 | 6.4 | 0.1 |
| 3 2 −6 | 1.3540 | 69.35 | 4 | 20.4 | 0.0 | 31.6 | 1.5 |
| 4 1 −6 | 1.3475 | 69.73 | 4 | 45.5 | 0.2 | 36.2 | 1.9 |
| 4 1 5 | 1.3470 | 69.76 | 4 | 55.6 | 0.3 | 51.7 | 3.9 |

### Limits

As a test, six supercells were drawn from the harmonic phonons' own distribution of displacements, with zero-point motion. This is the rms force that the harmonic constants miss in them, as a share of the whole, at the first of 100, 300 and 600 K where it passes 40%. A large share need not shift an element's mean frequency much.

| T (K) | All atoms of S6 | H | N | S | Sr |
| --- | --- | --- | --- | --- | --- |
| 100 | 54% | 55% | 55% | 14% | 26% |

Texture, absorption, anomalous scattering and diffuse scattering are left out. In S6 54% of the rms force at 100 K isn't harmonic, so its values at that temperature and above are rough. No separate long-range electric term is added to the phonons, so the splitting of longitudinal from transverse optical modes is missing at Γ and rough near it. Ordinary hydrogen gives neutrons a large incoherent background, and the deuteride's strengths would differ.
